# Simulated properties of RbYbAu3, polymorph S24

The nominal charges in RbYbAu3 are Rb +1, Yb +2 and Au -1. A structure search gave the polymorphs and their orderings their names. “The learned potential” is the interatomic potential of that search. These logs supplement a report on the compound, whose other calculations supply the inputs that aren't derived here.

S24, an ordered state, as partly relaxed in r²SCAN+rVV10 with no U, in fractional coordinates:
Cm; a 8.179, b 4.724, c 31.339, α 90.0, β 90.1, γ 90.0
Rb 2a 0.346 0.000 0.860
Rb 2a 0.345 0.000 0.501
Rb 2a 0.008 0.000 0.002
Rb 2a 0.343 0.000 0.143
Yb 2a 0.345 0.000 0.629
Yb 2a 0.346 0.000 0.738
Yb 2a 0.344 0.000 0.265
Yb 2a 0.344 0.000 0.375
Au 2a 0.012 0.000 0.583
Au 2a 0.678 0.000 0.583
Au 2a 0.679 0.000 0.684
Au 2a 0.679 0.000 0.784
Au 2a 0.013 0.000 0.784
Au 2a 0.012 0.000 0.684
Au 2a 0.010 0.000 0.219
Au 2a 0.677 0.000 0.219
Au 2a 0.677 0.000 0.319
Au 2a 0.678 0.000 0.420
Au 2a 0.011 0.000 0.420
Au 2a 0.011 0.000 0.319
Rb has 0 to 12 Au at 3.61–3.75 Å; Yb has 12 Au at 3.07–3.23 Å; Au–Au contacts of 2.73–3.14 Å.
By those neighbours, the Rb polyhedra share edges and faces with one another and form isolated groups and sheets; the Yb polyhedra share edges and faces with one another and form sheets. All the bonds between cations and anions together form isolated groups and sheets.

A calculation below may use another cell or other axes, or relax the structure again.

## Thermal expansion and heat capacity of polymorph S24

The phonons here are calculated in the learned interatomic potential that was used for the structure search.

A harmonic crystal doesn't expand. A real one does because its frequencies change with strain, so that straining it can lower the phonons' free energy at the cost of some elastic energy. Two routes are taken. The first expands to first order about the static structure, which gives every direction. The second finds the least of the free energy over several volumes, which also gives the bulk modulus against temperature, but it keeps the static shape of the cell at each volume. Neither includes the change of frequency that the phonons' own amplitudes bring.

### Polymorph S24

The structure (Cm, 20 atoms) was taken from DFT and relaxed again in the learned potential, since phonons need a structure at rest in the forces that are used. Its volume went from 30.270 to 29.393 Å³ per atom, a change of −2.9%, and the furthest that an atom moved within the cell was 0.160 Å. The conventional cell is then a = 8.138, b = 4.699 and c = 30.748 Å, with α = 90.0°, β = 90.0° and γ = 90.0°.

The force constants come from moving each of the 20 atoms of the primitive cell by ±0.02 Å along three axes, in a supercell of 1300 atoms whose shortest repeat is 36.7 Å. On a mesh of 18×18×2 wave vectors, which avoids Γ, the frequencies reach 4.42 THz and average 2.29 THz. The lowest is 0.09 THz, so none is imaginary.

The mesh's modes are spread as follows, per atom of the crystal. Each mode is divided among the elements by their shares of its kinetic energy.

| Frequency (THz) | All | Rb | Yb | Au |
| --- | --- | --- | --- | --- |
| 0.00 to 0.15 | 0.0009 | 0.0001 | 0.0002 | 0.0006 |
| 0.15 to 0.29 | 0.0037 | 0.0004 | 0.0008 | 0.0026 |
| 0.29 to 0.44 | 0.0123 | 0.0037 | 0.0019 | 0.0068 |
| 0.44 to 0.59 | 0.0213 | 0.0067 | 0.0031 | 0.0115 |
| 0.59 to 0.74 | 0.0448 | 0.0111 | 0.0069 | 0.0267 |
| 0.74 to 0.88 | 0.1537 | 0.0487 | 0.0184 | 0.0866 |
| 0.88 to 1.03 | 0.1392 | 0.0410 | 0.0150 | 0.0832 |
| 1.03 to 1.18 | 0.0877 | 0.0145 | 0.0092 | 0.0639 |
| 1.18 to 1.33 | 0.2276 | 0.0236 | 0.0149 | 0.1891 |
| 1.33 to 1.47 | 0.2471 | 0.0251 | 0.0074 | 0.2146 |
| 1.47 to 1.62 | 0.1401 | 0.0335 | 0.0029 | 0.1037 |
| 1.62 to 1.77 | 0.1448 | 0.1025 | 0.0024 | 0.0398 |
| 1.77 to 1.92 | 0.0694 | 0.0444 | 0.0018 | 0.0232 |
| 1.92 to 2.06 | 0.1099 | 0.0612 | 0.0046 | 0.0440 |
| 2.06 to 2.21 | 0.0855 | 0.0373 | 0.0097 | 0.0385 |
| 2.21 to 2.36 | 0.1009 | 0.0253 | 0.0290 | 0.0466 |
| 2.36 to 2.51 | 0.2140 | 0.0468 | 0.0941 | 0.0731 |
| 2.51 to 2.65 | 0.1480 | 0.0283 | 0.0702 | 0.0495 |
| 2.65 to 2.80 | 0.1457 | 0.0242 | 0.0841 | 0.0373 |
| 2.80 to 2.95 | 0.1256 | 0.0130 | 0.0752 | 0.0374 |
| 2.95 to 3.09 | 0.0664 | 0.0018 | 0.0393 | 0.0253 |
| 3.09 to 3.24 | 0.0781 | 0.0024 | 0.0467 | 0.0290 |
| 3.24 to 3.39 | 0.0383 | 0.0017 | 0.0258 | 0.0108 |
| 3.39 to 3.54 | 0.0185 | 0.0001 | 0.0027 | 0.0157 |
| 3.54 to 3.68 | 0.0699 | 0.0007 | 0.0081 | 0.0610 |
| 3.68 to 3.83 | 0.0799 | 0.0006 | 0.0080 | 0.0713 |
| 3.83 to 3.98 | 0.0989 | 0.0003 | 0.0055 | 0.0931 |
| 3.98 to 4.13 | 0.0840 | 0.0001 | 0.0021 | 0.0817 |
| 4.13 to 4.27 | 0.1659 | 0.0006 | 0.0067 | 0.1586 |
| 4.27 to 4.42 | 0.0779 | 0.0001 | 0.0032 | 0.0747 |

#### Heat capacity and entropy

With x = hν/kT, a mode adds k·x²eˣ/(eˣ − 1)² to the heat capacity, k[x/(eˣ − 1) − ln(1 − e⁻ˣ)] to the entropy, and hν/2 + kT ln(1 − e⁻ˣ) to the free energy. These are averaged over the mesh, and given per atom. The mean square frequency is 6.43 THz², which corresponds to a Debye temperature of (h/k)·√(5⟨ν²⟩/3) = 157 K.

| T (K) | Free energy (meV) | Energy (meV) | Entropy (k) | Cv (k) | Cv (J/(g K)) |
| --- | --- | --- | --- | --- | --- |
| 0 | 14.20 | 14.20 | 0.0000 | 0.0000 | 0.0000 |
| 30 | 13.54 | 15.53 | 0.7697 | 1.2963 | 0.0634 |
| 40 | 12.69 | 16.84 | 1.2030 | 1.7155 | 0.0840 |
| 50 | 11.47 | 18.46 | 1.6206 | 2.0221 | 0.0990 |
| 75 | 6.96 | 23.35 | 2.5360 | 2.4643 | 0.1206 |
| 100 | 0.67 | 28.91 | 3.2768 | 2.6718 | 0.1308 |
| 125 | −7.06 | 34.80 | 3.8859 | 2.7809 | 0.1361 |
| 150 | −16.00 | 40.86 | 4.3990 | 2.8441 | 0.1392 |
| 200 | −36.82 | 53.28 | 5.2275 | 2.9100 | 0.1424 |
| 250 | −60.80 | 65.89 | 5.8807 | 2.9417 | 0.1440 |
| 300 | −87.33 | 78.61 | 6.4187 | 2.9591 | 0.1448 |
| 350 | −115.99 | 91.38 | 6.8757 | 2.9698 | 0.1453 |
| 400 | −146.49 | 104.19 | 7.2727 | 2.9767 | 0.1457 |
| 450 | −178.60 | 117.03 | 7.6236 | 2.9815 | 0.1459 |
| 500 | −212.14 | 129.88 | 7.9380 | 2.9850 | 0.1461 |
| 600 | −282.96 | 155.63 | 8.4826 | 2.9894 | 0.1463 |
| 700 | −358.09 | 181.40 | 8.9437 | 2.9922 | 0.1464 |
| 800 | −436.92 | 207.19 | 9.3433 | 2.9939 | 0.1465 |
| 900 | −518.99 | 233.00 | 9.6960 | 2.9951 | 0.1466 |
| 1000 | −603.93 | 258.81 | 10.0117 | 2.9960 | 0.1466 |

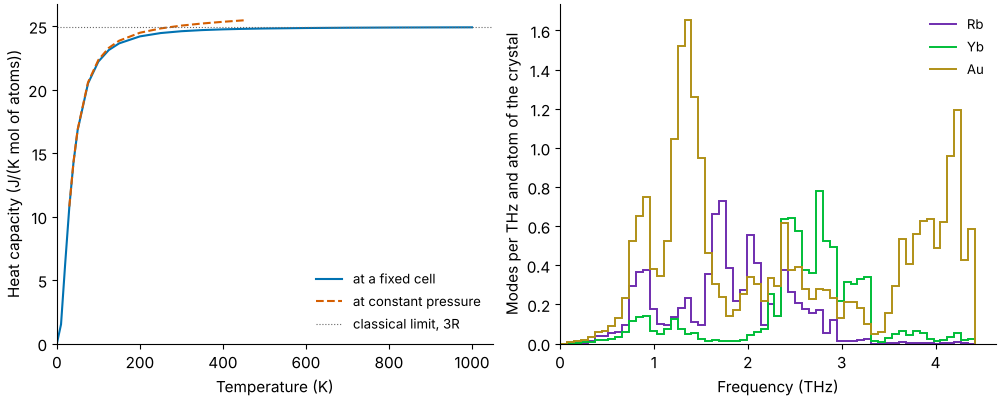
The lattice's heat capacity in S24 (left), and the density of the phonons from which it comes, divided among the elements by their shares of each mode's kinetic energy (right). The curve at constant pressure ends before the strain from warming passes 1.7% in the mean or 3% in one direction.

#### Stiffness

The cell was strained by ±0.6% in each of the six Voigt directions, with shears as engineering strains, and its atoms were relaxed each time. x, y and z are the Cartesian axes in which the conventional cell's unit vectors are a = (1.000, 0.000, 0.001), b = (0.000, 1.000, 0.000), c = (−0.001, 0.000, 1.000). Stresses are in GPa, and positive in tension.

| Strain | xx | yy | zz | yz | xz | xy | Energy (meV/atom) | Largest shift (Å) |
| --- | --- | --- | --- | --- | --- | --- | --- | --- |
| +xx | 0.475 | 0.287 | 0.044 | 0.000 | 0.000 | 0.000 | 0.263 | 0.024 |
| −xx | −0.493 | −0.302 | −0.050 | 0.000 | 0.000 | 0.000 | 0.270 | 0.025 |
| +yy | 0.285 | 0.477 | 0.044 | 0.000 | 0.000 | 0.000 | 0.264 | 0.024 |
| −yy | −0.305 | −0.490 | −0.050 | 0.000 | 0.000 | 0.000 | 0.269 | 0.025 |
| +zz | 0.044 | 0.044 | 0.101 | 0.000 | 0.000 | 0.000 | 0.056 | 0.046 |
| −zz | −0.049 | −0.049 | −0.110 | 0.000 | 0.000 | 0.000 | 0.060 | 0.044 |
| +yz | −0.001 | 0.000 | −0.002 | 0.013 | 0.000 | 0.000 | 0.007 | 0.058 |
| −yz | −0.001 | 0.000 | −0.002 | −0.013 | 0.000 | 0.000 | 0.007 | 0.058 |
| +xz | 0.000 | −0.001 | −0.002 | 0.000 | 0.013 | 0.000 | 0.007 | 0.058 |
| −xz | −0.001 | −0.001 | −0.002 | 0.000 | −0.013 | 0.000 | 0.008 | 0.058 |
| +xy | 0.002 | −0.002 | −0.001 | 0.000 | 0.000 | 0.095 | 0.052 | 0.017 |
| −xy | 0.002 | −0.001 | −0.001 | 0.000 | 0.000 | −0.095 | 0.052 | 0.017 |

Each column of the stiffness is the difference between two such stresses over 0.012. So C₁₁ = (0.475 − (−0.493))/0.012 = 80.6 GPa. Making the matrix symmetric and giving it the relaxed structure's symmetry changes no entry by more than 0.1 GPa.

| C (GPa) | xx | yy | zz | yz | xz | xy |
| --- | --- | --- | --- | --- | --- | --- |
| xx | 80.6 | 49.2 | 7.8 | 0.0 | 0.0 | 0.0 |
| yy | 49.2 | 80.6 | 7.8 | 0.0 | 0.0 | 0.0 |
| zz | 7.8 | 7.8 | 17.6 | 0.0 | 0.0 | 0.0 |
| yz | 0.0 | 0.0 | 0.0 | 2.2 | 0.0 | 0.0 |
| xz | 0.0 | 0.0 | 0.0 | 0.0 | 2.1 | 0.0 |
| xy | 0.0 | 0.0 | 0.0 | 0.0 | 0.0 | 15.8 |

Its least eigenvalue is 2.1 GPa, so it resists every strain. Its inverse is the compliance S, and one over the sum of S's upper left nine entries is the static bulk modulus under even pressure, 16.2 GPa.

#### Grüneisen parameters

The force constants were calculated again in each of the twelve strained cells. A mode with eigenvector e and angular frequency ω then has γᵢ = −⟨e|∂D/∂εᵢ|e⟩/(2ω²) = −∂ln ω/∂εᵢ, where D is the dynamical matrix, and its volume parameter is the mean of γ along x, y and z. The optical modes at Γ are these. Each tensor is given the relaxed structure's symmetry, since a supercell can have less. Modes within 0.005 THz share their mean. No separate long-range electric term is added to the phonons, so the splitting of longitudinal from transverse optical modes is missing at Γ and rough near it.

| Mode | THz | Mostly | γ xx | γ yy | γ zz | γ volume |
| --- | --- | --- | --- | --- | --- | --- |
| 4 | 0.24 | Au 72% | 2.42 | 2.68 | 2.69 | 2.60 |
| 5 | 0.24 | Au 72% | 2.42 | 2.68 | 2.69 | 2.60 |
| 6 | 0.33 | Rb 97% | 6.60 | 1.49 | 14.59 | 7.56 |
| 7 | 0.34 | Rb 97% | 3.74 | 7.12 | 14.13 | 8.33 |
| 8 | 0.46 | Au 73% | 2.04 | 1.62 | 3.14 | 2.27 |
| 9 | 0.67 | Au 66% | 2.50 | 2.47 | 0.84 | 1.93 |
| 10 | 0.67 | Au 66% | 2.50 | 2.47 | 0.84 | 1.93 |
| 11 | 0.77 | Au 70% | 2.32 | 2.36 | 0.82 | 1.83 |
| 12 | 0.77 | Au 71% | 2.32 | 2.36 | 0.82 | 1.83 |
| 13 | 0.96 | Rb 78% | 1.50 | 1.90 | 5.43 | 2.94 |
| 14 | 1.18 | Au 70% | −0.80 | −0.70 | 3.20 | 0.57 |
| 15 | 1.19 | Au 100% | −9.32 | −9.18 | 2.94 | −5.19 |
| 16 | 1.19 | Au 97% | −9.32 | −9.18 | 2.94 | −5.19 |
| 17 | 1.25 | Au 89% | −0.76 | −0.88 | 1.49 | −0.05 |
| 18 | 1.28 | Au 100% | −3.41 | −3.52 | 0.90 | −2.01 |
| 19 | 1.28 | Au 100% | −3.41 | −3.52 | 0.90 | −2.01 |
| 20 | 1.32 | Au 51% | 1.68 | 1.73 | 0.80 | 1.40 |
| 21 | 1.32 | Au 51% | 1.68 | 1.73 | 0.80 | 1.40 |
| 22 | 1.36 | Au 52% | 1.73 | 1.76 | 0.80 | 1.43 |
| 23 | 1.37 | Au 52% | 1.73 | 1.76 | 0.80 | 1.43 |
| 24 | 1.60 | Rb 72% | 1.86 | 1.88 | 1.29 | 1.67 |
| 25 | 1.60 | Rb 72% | 1.86 | 1.88 | 1.29 | 1.67 |
| 26 | 1.61 | Au 100% | −1.10 | −1.07 | 0.09 | −0.69 |
| 27 | 1.62 | Au 100% | −1.10 | −1.07 | 0.09 | −0.69 |
| 28 | 1.66 | Au 58% | 1.62 | 1.63 | 0.94 | 1.40 |
| 29 | 1.66 | Au 58% | 1.62 | 1.63 | 0.94 | 1.40 |
| 30 | 1.72 | Rb 56% | 2.10 | 2.10 | 1.26 | 1.82 |
| 31 | 1.72 | Rb 56% | 2.10 | 2.10 | 1.26 | 1.82 |
| 32 | 1.88 | Au 94% | −2.36 | −2.34 | 1.36 | −1.11 |
| 33 | 1.90 | Au 95% | −2.30 | −2.29 | 1.37 | −1.07 |
| 34 | 2.56 | Rb 71% | 1.46 | 1.41 | 1.55 | 1.48 |
| 35 | 2.57 | Rb 68% | 1.46 | 1.41 | 1.55 | 1.48 |
| 36 | 2.71 | Rb 52% | 1.56 | 1.55 | 1.05 | 1.39 |
| 37 | 2.80 | Yb 76% | 0.97 | 0.97 | 0.34 | 0.76 |
| 38 | 2.80 | Yb 76% | 0.97 | 0.97 | 0.34 | 0.76 |
| 39 | 2.81 | Yb 76% | 0.97 | 0.97 | 0.34 | 0.76 |
| 40 | 2.81 | Yb 76% | 0.97 | 0.97 | 0.34 | 0.76 |
| 41 | 2.82 | Yb 70% | 1.36 | 1.33 | 0.43 | 1.04 |
| 42 | 2.92 | Rb 51% | 0.98 | 1.01 | 1.00 | 1.00 |
| 43 | 2.96 | Yb 76% | 1.08 | 1.10 | 0.35 | 0.84 |
| 44 | 2.96 | Yb 76% | 1.08 | 1.10 | 0.35 | 0.84 |
| 45 | 2.96 | Yb 75% | 1.08 | 1.10 | 0.35 | 0.84 |
| 46 | 2.96 | Yb 75% | 1.08 | 1.10 | 0.35 | 0.84 |
| 47 | 3.28 | Yb 93% | 0.54 | 0.55 | 0.45 | 0.52 |
| 48 | 3.30 | Yb 90% | 0.47 | 0.49 | 0.52 | 0.49 |
| 49 | 3.95 | Au 100% | 3.45 | 3.46 | 0.11 | 2.34 |
| 50 | 3.95 | Au 100% | 3.45 | 3.46 | 0.11 | 2.34 |
| 51 | 3.95 | Au 100% | 3.45 | 3.46 | 0.11 | 2.34 |
| 52 | 3.95 | Au 100% | 3.45 | 3.46 | 0.11 | 2.34 |
| 53 | 3.99 | Au 100% | 3.41 | 3.42 | 0.10 | 2.31 |
| 54 | 3.99 | Au 100% | 3.41 | 3.42 | 0.10 | 2.31 |
| 55 | 3.99 | Au 100% | 3.41 | 3.42 | 0.10 | 2.31 |
| 56 | 3.99 | Au 100% | 3.41 | 3.42 | 0.10 | 2.31 |
| 57 | 4.11 | Au 100% | 3.39 | 3.38 | 0.12 | 2.29 |
| 58 | 4.11 | Au 100% | 3.39 | 3.38 | 0.12 | 2.29 |
| 59 | 4.11 | Au 100% | 3.39 | 3.38 | 0.12 | 2.29 |
| 60 | 4.11 | Au 100% | 3.39 | 3.38 | 0.12 | 2.29 |

Over the whole mesh, with the branches numbered by frequency at each wave vector:

| Branch | Range (THz) | Mean γ | Its standard deviation | Heat capacity at 300 K (k) | Mostly |
| --- | --- | --- | --- | --- | --- |
| 1 | 0.09 to 0.85 | −1.05 | 3.37 | 0.993 | Au 58% |
| 2 | 0.10 to 0.87 | −1.10 | 1.48 | 0.999 | Au 56% |
| 3 | 0.20 to 0.95 | −1.26 | 1.46 | 0.999 | Au 65% |
| 4 | 0.24 to 0.96 | 0.65 | 1.44 | 0.999 | Au 54% |
| 5 | 0.30 to 0.97 | 0.71 | 1.80 | 0.998 | Au 57% |
| 6 | 0.34 to 1.13 | −0.18 | 1.82 | 0.998 | Au 48% |
| 7 | 0.37 to 1.27 | −0.06 | 0.95 | 0.998 | Au 79% |
| 8 | 0.44 to 1.28 | −0.33 | 1.24 | 0.998 | Au 68% |
| 9 | 0.68 to 1.29 | −0.50 | 1.10 | 0.997 | Au 79% |
| 10 | 0.70 to 1.31 | −0.24 | 0.97 | 0.997 | Au 80% |
| 11 | 0.77 to 1.31 | −0.39 | 1.29 | 0.997 | Au 73% |
| 12 | 0.78 to 1.35 | −0.73 | 0.85 | 0.997 | Au 76% |
| 13 | 0.98 to 1.43 | −0.50 | 1.23 | 0.996 | Au 80% |
| 14 | 1.15 to 1.44 | −0.76 | 0.54 | 0.996 | Au 86% |
| 15 | 1.18 to 1.46 | −0.59 | 0.82 | 0.996 | Au 87% |
| 16 | 1.20 to 1.46 | −0.77 | 1.33 | 0.996 | Au 90% |
| 17 | 1.22 to 1.48 | −1.04 | 1.13 | 0.996 | Au 86% |
| 18 | 1.28 to 1.49 | −1.02 | 0.78 | 0.996 | Au 92% |
| 19 | 1.28 to 1.57 | −1.50 | 0.63 | 0.995 | Au 83% |
| 20 | 1.32 to 1.57 | −1.02 | 0.99 | 0.995 | Au 87% |
| 21 | 1.35 to 1.70 | −0.67 | 1.19 | 0.995 | Rb 55% |
| 22 | 1.37 to 1.89 | 0.84 | 0.54 | 0.994 | Rb 65% |
| 23 | 1.38 to 1.89 | 0.59 | 1.00 | 0.994 | Rb 70% |
| 24 | 1.58 to 1.96 | 1.14 | 1.06 | 0.993 | Rb 79% |
| 25 | 1.58 to 2.11 | 1.16 | 0.39 | 0.992 | Rb 75% |
| 26 | 1.60 to 2.12 | 1.23 | 0.41 | 0.992 | Rb 77% |
| 27 | 1.61 to 2.16 | 1.53 | 0.35 | 0.992 | Rb 75% |
| 28 | 1.64 to 2.28 | 1.41 | 0.21 | 0.991 | Au 51% |
| 29 | 1.66 to 2.29 | 1.48 | 0.15 | 0.991 | Au 51% |
| 30 | 1.71 to 2.38 | 1.47 | 0.18 | 0.990 | Au 60% |
| 31 | 1.73 to 2.39 | 1.45 | 0.15 | 0.990 | Au 51% |
| 32 | 1.89 to 2.41 | 1.23 | 0.71 | 0.989 | Au 66% |
| 33 | 1.90 to 2.42 | 1.28 | 0.64 | 0.989 | Au 65% |
| 34 | 2.38 to 2.56 | 1.50 | 0.11 | 0.987 | Rb 45% |
| 35 | 2.38 to 2.57 | 1.54 | 0.13 | 0.987 | Rb 44% |
| 36 | 2.43 to 2.70 | 1.33 | 0.12 | 0.986 | Yb 60% |
| 37 | 2.43 to 2.79 | 1.24 | 0.22 | 0.986 | Yb 70% |
| 38 | 2.46 to 2.80 | 1.27 | 0.25 | 0.986 | Yb 57% |
| 39 | 2.48 to 2.80 | 1.23 | 0.24 | 0.986 | Yb 62% |
| 40 | 2.52 to 2.80 | 1.32 | 0.33 | 0.985 | Yb 37% |
| 41 | 2.54 to 3.02 | 1.34 | 0.33 | 0.984 | Yb 49% |
| 42 | 2.69 to 3.04 | 1.19 | 0.26 | 0.984 | Yb 46% |
| 43 | 2.75 to 3.11 | 1.13 | 0.18 | 0.983 | Yb 66% |
| 44 | 2.78 to 3.13 | 1.12 | 0.18 | 0.982 | Yb 62% |
| 45 | 2.81 to 3.26 | 1.08 | 0.18 | 0.981 | Yb 60% |
| 46 | 2.87 to 3.26 | 1.11 | 0.16 | 0.981 | Yb 50% |
| 47 | 3.05 to 3.31 | 0.90 | 0.27 | 0.979 | Yb 70% |
| 48 | 3.07 to 3.31 | 0.90 | 0.27 | 0.978 | Yb 67% |
| 49 | 3.31 to 3.95 | 2.12 | 0.13 | 0.971 | Au 92% |
| 50 | 3.31 to 3.95 | 2.11 | 0.13 | 0.971 | Au 91% |
| 51 | 3.40 to 3.98 | 2.06 | 0.13 | 0.970 | Au 91% |
| 52 | 3.40 to 3.98 | 2.05 | 0.13 | 0.970 | Au 90% |
| 53 | 3.48 to 4.05 | 2.13 | 0.12 | 0.969 | Au 90% |
| 54 | 3.48 to 4.05 | 2.13 | 0.13 | 0.969 | Au 90% |
| 55 | 3.99 to 4.21 | 2.24 | 0.03 | 0.964 | Au 96% |
| 56 | 3.99 to 4.22 | 2.24 | 0.04 | 0.964 | Au 96% |
| 57 | 4.07 to 4.28 | 2.21 | 0.03 | 0.963 | Au 96% |
| 58 | 4.07 to 4.28 | 2.21 | 0.03 | 0.963 | Au 96% |
| 59 | 4.12 to 4.42 | 2.24 | 0.04 | 0.961 | Au 96% |
| 60 | 4.12 to 4.42 | 2.24 | 0.04 | 0.961 | Au 96% |

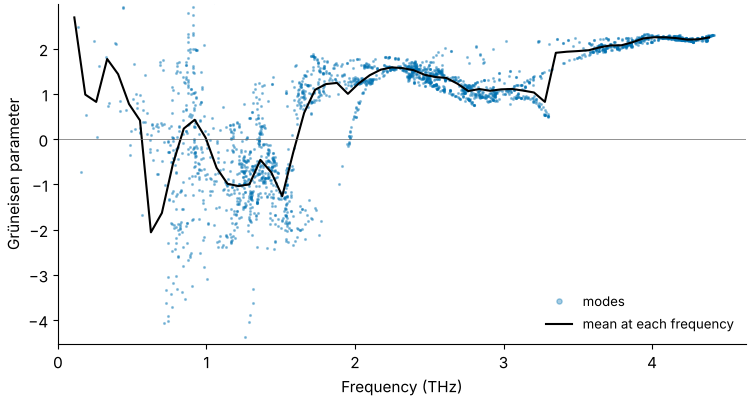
The volume Grüneisen parameters of 2,500 modes of S24 picked at random from the mesh, of which 38 lie outside the plot. A positive one softens as the crystal swells. Modes with a negative one hold 26.9% of the heat capacity at 300 K.

#### Expansion to first order

Warming at a fixed cell builds up a thermal pressure, positive in compression, whose slope with temperature is Σ c·γᵢ/V over the modes, where c is a mode's heat capacity. Letting the cell yield turns that into α = S·Σ c·γ/V. At 300 K, Cv = 2.9591 k per atom and V = 29.393 Å³ per atom, so Cv/V = 1.3900 MPa/K.

| Direction | γ, weighted by heat capacity | Thermal pressure's slope (MPa/K) | α (10⁻⁶/K) |
| --- | --- | --- | --- |
| xx | 0.725 | 1.007 | 3.95 |
| yy | 0.724 | 1.006 | 3.91 |
| zz | 0.852 | 1.184 | 63.69 |
| yz | 0.000 | 0.000 | 0.00 |
| xz | −0.001 | −0.001 | −0.76 |
| xy | 0.000 | 0.000 | 0.00 |

The first three add up to a volume coefficient of 71.5×10⁻⁶/K, and the shears are engineering strains. The tensor's principal values are 3.9, 3.9, 63.7×10⁻⁶/K. Zero-point motion alone swells the static cell by 0.34% in volume. The heat capacity at constant pressure adds T·V·α·C·α, which is 0.0532 k per atom at 300 K.

| T (K) | γ = αBV/Cv | α along a (10⁻⁶/K) | along b | along c | α volume | Volume over the static one (%) | Cp (J/(K mol of atoms)) |
| --- | --- | --- | --- | --- | --- | --- | --- |
| 30 | 0.992 | −4.45 | −4.46 | 46.23 | 37.32 | 0.394 | 10.798 |
| 40 | 0.934 | −3.26 | −3.28 | 53.04 | 46.49 | 0.437 | 14.297 |
| 50 | 0.902 | −1.91 | −1.94 | 56.76 | 52.91 | 0.486 | 16.860 |
| 75 | 0.865 | 0.58 | 0.55 | 60.73 | 61.86 | 0.631 | 20.577 |
| 100 | 0.851 | 1.93 | 1.89 | 62.13 | 65.96 | 0.792 | 22.343 |
| 125 | 0.844 | 2.68 | 2.64 | 62.77 | 68.09 | 0.960 | 23.291 |
| 150 | 0.840 | 3.12 | 3.08 | 63.11 | 69.32 | 1.132 | 23.857 |
| 200 | 0.836 | 3.59 | 3.55 | 63.45 | 70.59 | 1.482 | 24.484 |
| 250 | 0.834 | 3.82 | 3.78 | 63.60 | 71.21 | 1.836 | 24.824 |
| 300 | 0.833 | 3.95 | 3.91 | 63.69 | 71.54 | 2.193 | 25.046 |
| 350 | 0.833 | 4.03 | 3.99 | 63.74 | 71.75 | 2.552 | 25.211 |
| 400 | 0.832 | 4.08 | 4.04 | 63.77 | 71.88 | 2.911 | 25.345 |
| 450 | 0.832 | 4.11 | 4.07 | 63.79 | 71.97 | 3.270 | 25.461 |

Under 30 K the mesh is too coarse for the few modes that count. By 500 K the strain from warming has passed 1.7% in the mean or 3% in one direction, and a theory of first order gives no value.

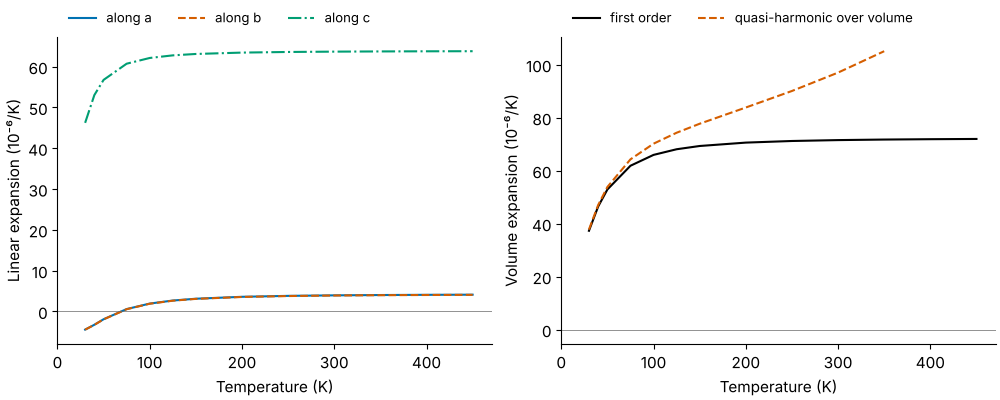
The coefficients of thermal expansion of S24, along the conventional cell's axes to first order (left) and of its volume (right). The first-order curves end before the strain from warming passes 1.7% in the mean or 3% in one direction. The quasi-harmonic curve ends where its least free energy leaves the volumes in the fit, or at 1,000 K.

#### The quasi-harmonic approximation over volume

At each of these volumes the cell's shape and the atoms were relaxed in the static potential, and the phonons were calculated again. Energies are in meV per atom, the static one being measured from the static minimum.

| Change (%) | Volume (Å³/atom) | Static energy | Static pressure (GPa) | Lowest mode (THz) | Mean (THz) | Phonons' free energy at 0 K | 300 K | 600 K | 900 K | In the fit |
| --- | --- | --- | --- | --- | --- | --- | --- | --- | --- | --- |
| −3.5 | 28.364 | 2.03 | 0.657 | 0.10 | 2.348 | 14.57 | −85.27 | −278.87 | −512.87 | yes |
| −2.0 | 28.805 | 0.64 | 0.358 | 0.10 | 2.324 | 14.41 | −86.06 | −280.44 | −515.22 | yes |
| −1.0 | 29.099 | 0.15 | 0.172 | 0.10 | 2.306 | 14.31 | −86.69 | −281.69 | −517.08 | yes |
| 0.0 | 29.393 | 0.00 | 0.000 | 0.09 | 2.290 | 14.20 | −87.33 | −282.96 | −518.99 | yes |
| 1.0 | 29.687 | 0.14 | −0.152 | 0.09 | 2.274 | 14.10 | −87.94 | −284.16 | −520.78 | yes |
| 2.0 | 29.981 | 0.54 | −0.285 | 0.09 | 2.259 | 14.01 | −88.59 | −285.46 | −522.72 | yes |
| 3.5 | 30.421 | 1.58 | −0.472 | 0.09 | 2.240 | 13.89 | −89.51 | −287.29 | −525.47 | yes |
| 5.0 | 30.862 | 3.20 | −0.715 | 0.67i | 2.209 | 13.73 | −88.73 | −284.86 | −521.08 | no |
| 7.0 | 31.450 | 6.54 | −1.154 | 1.43i | 2.169 | 13.52 | −89.09 | −285.31 | −521.53 | no |
| 9.5 | 32.185 | 13.53 | −1.891 | 1.89i | 2.081 | 13.01 | −91.47 | −289.75 | −527.95 | no |

Modes that are imaginary or under 0.1 THz are left out of the sums, and take their entropy with them. So the fit uses the longest run of volumes round the static one in which a real lowest mode keeps a third of its frequency, the share that is left out changes by under 0.05%, the cell relaxed, and the results lie on smooth curves.

The static energy is fitted by a third-order Birch–Murnaghan curve, which gives the calculated pressures within 0.02 GPa, and the phonons' free energy by a parabola, which misses it at 300 K by at most 0.049 meV per atom. Their sum F is least at the equilibrium volume. There B = V·∂²F/∂V², α = (∂s/∂V)/B with s the entropy, and Cp = Cv + T·V·B·α².

| T (K) | Volume (Å³/atom) | B (GPa) | α volume (10⁻⁶/K) | The same to first order | Cp (J/(K mol of atoms)) |
| --- | --- | --- | --- | --- | --- |
| 0 | 29.4940 | 15.7 | 0.0 | 0.0 | 0.000 |
| 50 | 29.5372 | 15.2 | 53.9 | 52.9 | 16.885 |
| 75 | 29.5815 | 14.9 | 64.3 | 61.9 | 20.600 |
| 100 | 29.6314 | 14.6 | 70.2 | 66.0 | 22.366 |
| 125 | 29.6849 | 14.3 | 74.3 | 68.1 | 23.317 |
| 150 | 29.7414 | 14.0 | 77.7 | 69.3 | 23.890 |
| 200 | 29.8618 | 13.3 | 83.8 | 70.6 | 24.544 |
| 250 | 29.9919 | 12.6 | 90.1 | 71.2 | 24.930 |
| 300 | 30.1324 | 11.9 | 97.0 | 71.5 | 25.220 |
| 350 | 30.2846 | 11.1 | 105.1 | 71.7 | 25.481 |

By 400 K the least free energy has left the volumes in the fit, and no value is given.

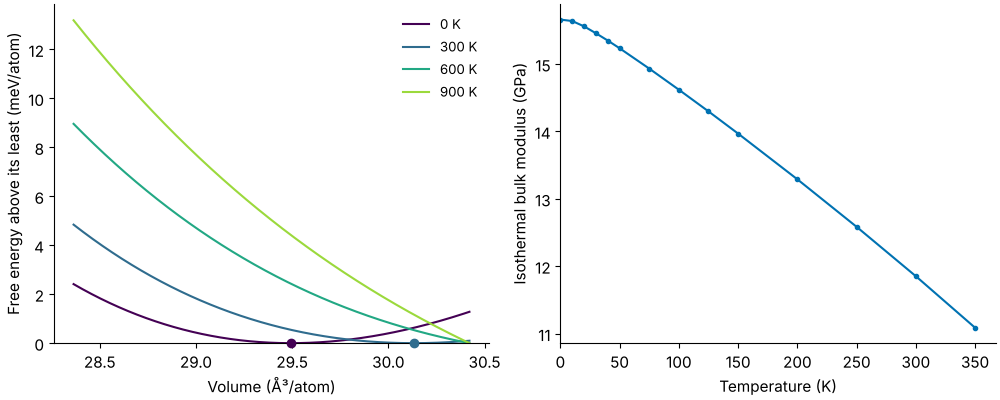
The fitted quasi-harmonic free energy of S24 against volume, each curve measured from its own lowest value, with a dot on each minimum that lies inside the range (left). The bulk modulus is the curvature at the minimum (right).

#### Error bars

The first-order calculation was repeated with a supercell of 720 atoms, a mesh of 14×14×2 and strains of ±1.0%. Its lowest mode is 0.11 THz. At 300 K the two runs give the following.

| Run | α along a (10⁻⁶/K) | along b | along c | α volume | γ = αBV/Cv | Static B (GPa) | Cp (J/(K mol of atoms)) | Entropy (J/(K mol of atoms)) |
| --- | --- | --- | --- | --- | --- | --- | --- | --- |
| Main | 3.95 | 3.91 | 63.69 | 71.54 | 0.83 | 16.19 | 25.05 | 53.37 |
| Repeated | 4.60 | 4.30 | 63.04 | 71.94 | 0.84 | 16.16 | 25.05 | 53.38 |

The fit over volume was repeated without an outer volume.

| Fit | B (GPa) | α volume (10⁻⁶/K) |
| --- | --- | --- |
| All volumes | 11.85 | 97.02 |
| Without the smallest | 12.56 | 88.82 |

| Value | Source | Arithmetic | Change |
| --- | --- | --- | --- |
| Volume expansion, first order (10⁻⁶/K) | supercell, mesh and strain | 71.94 − 71.54 | 0.40 |
| Volume expansion, first order (10⁻⁶/K) | the two theories | 97.02 − 71.54 | 25.48 |
| Volume expansion, quasi-harmonic over volume (10⁻⁶/K) | the two theories | 71.54 − 97.02 | −25.48 |
| Volume expansion, quasi-harmonic over volume (10⁻⁶/K) | the fit's range | 88.82 − 97.02 | −8.20 |
| Grüneisen parameter, αBV/Cv | supercell, mesh and strain | 0.84 − 0.83 | 0.01 |
| Grüneisen parameter, αBV/Cv | the two theories | 25.48 × 0.0116, which is BV/Cv in 10⁶ K | 0.30 |
| Cp (J/(K mol of atoms)) | supercell, mesh and strain | 25.05 − 25.05 | 0.00 |
| Cp (J/(K mol of atoms)) | the expansion's bar | 2 × 25.48/71.54 × 0.44, which is Cp − Cv | 0.31 |
| Vibrational entropy (J/(K mol of atoms)) | supercell, mesh and strain | 53.38 − 53.37 | 0.01 |
| Static bulk modulus (GPa) | supercell, mesh and strain | 16.16 − 16.19 | −0.03 |
| Bulk modulus, quasi-harmonic over volume (GPa) | the fit's range | 12.56 − 11.85 | 0.71 |

A value's bar is the root of the sum of the squares of its changes, and at least one in the last place that is printed.

### The polymorph's values

| At 300 K | Value | Error bar | The bar covers |
| --- | --- | --- | --- |
| Volume expansion, first order (10⁻⁶/K) | 71.5 | ±25.5 | supercell, mesh and strain; the two theories |
| Volume expansion, quasi-harmonic over volume (10⁻⁶/K) | 97.0 | ±26.8 | the two theories; the fit's range |
| Grüneisen parameter, αBV/Cv | 0.83 | ±0.30 | supercell, mesh and strain; the two theories |
| Cp (J/(K mol of atoms)) | 25.05 | ±0.31 | supercell, mesh and strain; the expansion's bar |
| Vibrational entropy (J/(K mol of atoms)) | 53.37 | ±0.01 | supercell, mesh and strain |
| Static bulk modulus (GPa) | 16.2 | ±0.1 | supercell, mesh and strain |
| Bulk modulus, quasi-harmonic over volume (GPa) | 11.9 | ±0.7 | the fit's range |
| Cp (J/(g K)) | 0.147 | ±0.002 | supercell, mesh and strain; the expansion's bar |
| Debye temperature of the hot limit, from the mean square frequency (K) | 157 | not calculated | nothing |

The linear expansion of S24 at 300 K, to first order and in 10⁻⁶/K, is:

| Run | Along a | Along b | Along c | Least principal value | Middle | Greatest |
| --- | --- | --- | --- | --- | --- | --- |
| Main | 3.9 | 3.9 | 63.7 | 3.9 | 3.9 | 63.7 |
| Repeated with other settings | 4.6 | 4.3 | 63.0 | 4.3 | 4.6 | 63.0 |

As a test, six supercells were drawn from the harmonic phonons' own distribution of displacements, with zero-point motion. This is the rms force that the harmonic constants miss in them, as a share of the whole, at the first of 100, 300 and 600 K where it passes 40%. The test's supercell is smaller than the phonons', and has harmonic constants of its own. A large share need not shift an element's mean frequency much.

| T (K) | All atoms of S24 | Rb | Yb | Au |
| --- | --- | --- | --- | --- |
| 600 | 66% | 44% | 42% | 70% |

No bar covers anharmonicity beyond the quasi-harmonic level or the functional's error. In S24 66% of the rms force at 600 K isn't harmonic, so its values at that temperature and above are rough. No separate long-range electric term is added to the phonons, so the splitting of longitudinal from transverse optical modes is missing at Γ and rough near it. Values above room temperature assume that the phase survives. The electrons' heat capacity is left out.

The route over volume fits a parabola to the phonons' free energy and entropy. On the same volumes, other polynomials give:

| T (K) | Fit | Volume expansion (10⁻⁶/K) | Bulk modulus (GPa) |
| --- | --- | --- | --- |
| 300 | Parabola, as above | 97.0 | 11.9 |
| 300 | Cubic | 78.2 | 14.2 |
| 300 | Quartic | 85.6 | 12.9 |

So these quasi-harmonic values hang on the fit's order, which no bar covers. The higher orders also follow the noise more, so they don't replace the parabola's.

## Inelastic neutron scattering of polymorph S24

The phonons here are calculated in the learned interatomic potential that was used for the structure search.

A neutron that creates a phonon loses that phonon's energy, so the scattering at each momentum transfer Q maps the spectrum. For one mode of angular frequency ω and eigenvector e, the strength is |Σ b·exp(−Q·U·Q/2)·(Q·e)/√m|²·(n + 1)·ħ/(2ω). Σ runs over the primitive cell's N atoms, b is the natural element's coherent scattering length in pymatgen's table, U the atom's mean square displacement, m its mass and n the mode's occupation. The dynamical matrix is taken at Q with the atoms' positions in its phases, so e already holds the phase factor through which the atoms interfere. S(Q, E) is the sum of the strengths in an energy bin, averaged over the directions of Q, and divided by N and by the bin's width. Modes under 0.1 THz are left out.

### Polymorph S24

The phonons are the learned potential's, from a supercell of 1300 atoms. In each of 40 shells of Q, 0.25 1/Å thick, 100 vectors were drawn at random. The table gives S(Q, E) in thousandths of fm² per meV and atom, averaged over ranges of Q in 1/Å. Empty rows are skipped. Below the optical modes the scattering comes from few of the vectors, and is the least sure. Warming fills the low modes, but its thermal factor also weakens every one-phonon line, so the warm spectrum can lie under the cold one at high energies.

| Energy (meV) | 20 K, Q 0 to 2 | 20 K, Q 2 to 4 | 20 K, Q 4 to 6 | 20 K, Q 6 to 8 | 20 K, Q 8 to 10 | 300 K, Q 2 to 10 |
| --- | --- | --- | --- | --- | --- | --- |
| 0.0 to 0.5 | 0.2 | 0.3 | 195.1 | 0.0 | 225.2 | 584.8 |
| 0.5 to 1.0 | 1.9 | 97.6 | 82.8 | 275.7 | 126.6 | 1005.5 |
| 1.0 to 1.4 | 1.5 | 33.1 | 105.1 | 231.1 | 279.8 | 869.5 |
| 1.4 to 1.9 | 5.0 | 57.1 | 149.4 | 206.0 | 750.1 | 1078.7 |
| 1.9 to 2.4 | 6.0 | 83.3 | 143.2 | 236.6 | 564.2 | 880.8 |
| 2.4 to 2.9 | 5.2 | 84.9 | 210.1 | 271.1 | 507.1 | 874.3 |
| 2.9 to 3.3 | 15.2 | 203.9 | 463.1 | 782.0 | 1305.5 | 1778.9 |
| 3.3 to 3.8 | 25.6 | 277.4 | 660.8 | 1259.6 | 1905.9 | 2313.3 |
| 3.8 to 4.3 | 13.9 | 147.2 | 375.7 | 639.3 | 1000.2 | 1241.7 |
| 4.3 to 4.8 | 6.4 | 81.7 | 216.6 | 405.3 | 568.0 | 741.2 |
| 4.8 to 5.2 | 11.7 | 160.6 | 447.7 | 780.3 | 1157.4 | 1486.8 |
| 5.2 to 5.7 | 14.7 | 176.6 | 529.1 | 938.1 | 1406.5 | 1605.4 |
| 5.7 to 6.2 | 9.1 | 119.2 | 310.2 | 591.1 | 911.0 | 997.5 |
| 6.2 to 6.7 | 10.0 | 83.5 | 237.7 | 380.4 | 604.1 | 560.0 |
| 6.7 to 7.1 | 18.0 | 109.4 | 307.8 | 484.9 | 729.1 | 523.4 |
| 7.1 to 7.6 | 11.2 | 77.0 | 192.4 | 333.1 | 479.0 | 347.6 |
| 7.6 to 8.1 | 6.3 | 36.2 | 104.5 | 196.1 | 260.3 | 203.5 |
| 8.1 to 8.6 | 9.9 | 80.7 | 195.6 | 367.9 | 481.8 | 371.1 |
| 8.6 to 9.0 | 5.0 | 56.8 | 125.3 | 227.2 | 365.9 | 273.3 |
| 9.0 to 9.5 | 5.8 | 67.7 | 145.2 | 287.7 | 439.2 | 375.2 |
| 9.5 to 10.0 | 10.3 | 110.7 | 246.6 | 517.0 | 752.4 | 624.9 |
| 10.0 to 10.5 | 15.7 | 127.9 | 337.2 | 649.7 | 1096.1 | 824.1 |
| 10.5 to 10.9 | 12.4 | 89.4 | 245.2 | 464.2 | 699.9 | 557.8 |
| 10.9 to 11.4 | 12.8 | 75.6 | 225.5 | 401.5 | 568.6 | 467.4 |
| 11.4 to 11.9 | 15.6 | 80.9 | 247.9 | 421.1 | 666.6 | 510.6 |
| 11.9 to 12.4 | 9.5 | 51.3 | 159.2 | 305.6 | 422.5 | 327.4 |
| 12.4 to 12.8 | 7.2 | 47.0 | 94.2 | 208.1 | 299.5 | 223.9 |
| 12.8 to 13.3 | 8.0 | 37.9 | 101.0 | 208.6 | 317.7 | 220.7 |
| 13.3 to 13.8 | 7.9 | 31.7 | 91.1 | 166.8 | 269.3 | 183.8 |
| 13.8 to 14.3 | 0.8 | 3.7 | 7.8 | 15.2 | 28.6 | 16.2 |
| 14.3 to 14.7 | 2.4 | 9.0 | 17.7 | 44.4 | 60.5 | 39.0 |
| 14.7 to 15.2 | 5.2 | 25.4 | 44.7 | 102.0 | 143.7 | 93.6 |
| 15.2 to 15.7 | 4.1 | 19.3 | 41.6 | 103.5 | 140.2 | 86.9 |
| 15.7 to 16.2 | 5.1 | 22.5 | 61.2 | 111.3 | 159.5 | 101.6 |
| 16.2 to 16.6 | 4.7 | 17.1 | 50.0 | 79.4 | 116.9 | 73.0 |
| 16.6 to 17.1 | 4.3 | 13.5 | 51.3 | 68.9 | 123.3 | 70.5 |
| 17.1 to 17.6 | 9.6 | 32.0 | 88.4 | 158.1 | 283.8 | 144.9 |
| 17.6 to 18.1 | 5.2 | 18.1 | 45.2 | 80.5 | 140.0 | 74.5 |
| 18.1 to 18.5 | 2.6 | 8.2 | 19.2 | 40.3 | 62.7 | 34.6 |

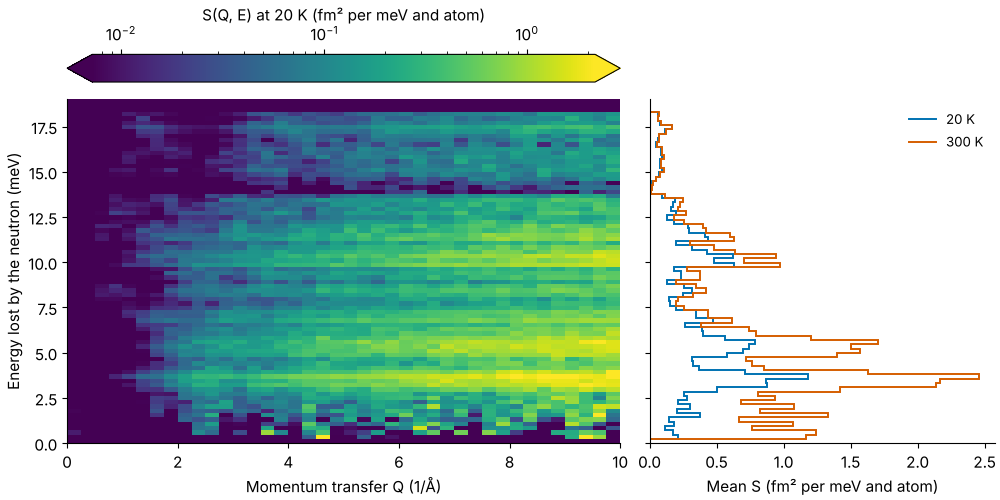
The coherent one-phonon scattering by a powder of S24 at 20 K (left, on a logarithmic scale), and its mean over Q from 2 to 10 1/Å at two temperatures (right). The speckle comes from sampling 100 vectors in each shell of Q.

These are the peaks of the mean spectrum at 20 K. A peak is a bin, 0.24 meV wide, that stands over three combined standard errors above the dip between it and any higher one. The search starts after the first bin that lies wholly above 0.1 THz, and at most the ten highest are listed.

| Energy (meV) | THz | S (fm² per meV and atom) | Standard error of S over ten batches of directions |
| --- | --- | --- | --- |
| 3.7 | 0.89 | 1.1835 | ±0.0304 |
| 5.6 | 1.35 | 0.7831 | ±0.0205 |
| 6.8 | 1.64 | 0.4720 | ±0.0200 |
| 8.4 | 2.04 | 0.3153 | ±0.0063 |
| 9.1 | 2.21 | 0.2354 | ±0.0139 |
| 9.9 | 2.38 | 0.6312 | ±0.0152 |
| 10.3 | 2.50 | 0.6233 | ±0.0135 |
| 11.3 | 2.73 | 0.4351 | ±0.0156 |
| 12.7 | 3.07 | 0.1943 | ±0.0098 |
| 17.5 | 4.22 | 0.1643 | ±0.0066 |

### Limits

As a test, six supercells were drawn from the harmonic phonons' own distribution of displacements, with zero-point motion. This is the rms force that the harmonic constants miss in them, as a share of the whole, at the first of 100, 300 and 600 K where it passes 40%. The test's supercell is smaller than the phonons', and has harmonic constants of its own. A large share need not shift an element's mean frequency much.

| T (K) | All atoms of S24 | Rb | Yb | Au |
| --- | --- | --- | --- | --- |
| 600 | 66% | 44% | 42% | 70% |

The bars cover the sampling alone. Incoherent scattering, absorption, scattering by several phonons and the modes' widths are left out, as is which Q and E an instrument can reach. In S24 66% of the rms force at 600 K isn't harmonic, so its values at that temperature and above are rough. No separate long-range electric term is added to the phonons, so the splitting of longitudinal from transverse optical modes is missing at Γ and rough near it.

## Local structure and the atoms' vibrations of polymorph S24

The phonons here are calculated in the learned interatomic potential that was used for the structure search.

Total scattering and X-ray absorption fine structure see distances between atoms, blurred by vibration. Neighbours tend to move together, so the blur is less than their separate motions would give. For two atoms joined by the unit vector d, the mean square relative displacement is σ² = d·U₁·d + d·U₂·d − 2⟨(d·u₁)(d·u₂)⟩, where U is an atom's own mean square displacement and the last term is summed over all the phonons with their phases.

### Polymorph S24

The phonons are the learned potential's, from a supercell of 1300 atoms and a mesh of 18×18×2 wave vectors. Distances are those of its static structure, with no thermal expansion.

#### Near contacts

Each row is a set of contacts that symmetry makes equal, in the first shell of its two elements. Two elements are listed if their shortest distance is within 1.25 times the larger of their nearest-neighbour distances. A shell ends at the widest gap in their distances that begins within 1.35 times the shortest. σ² is in Å². The last column is the share of the two atoms' separate motion at 300 K that their moving together removes.

| Pair | Length (Å) | In the primitive cell | σ² at 20 K | σ² at 100 K | σ² at 200 K | σ² at 300 K | σ² at 450 K | σ² at 600 K | Correlation |
| --- | --- | --- | --- | --- | --- | --- | --- | --- | --- |
| Rb–Yb | 3.827 | 2 | 0.0034 | 0.0064 | 0.0119 | 0.0175 | 0.0261 | 0.0347 | 48% |
| Rb–Yb | 3.967 | 2 | 0.0033 | 0.0062 | 0.0114 | 0.0168 | 0.0250 | 0.0332 | 40% |
| Rb–Au | 3.599 | 6 | 0.0044 | 0.0103 | 0.0196 | 0.0292 | 0.0436 | 0.0580 | 39% |
| Rb–Au | 3.601 | 6 | 0.0044 | 0.0103 | 0.0196 | 0.0292 | 0.0436 | 0.0580 | 39% |
| Rb–Au | 3.715 | 6 | 0.0044 | 0.0105 | 0.0201 | 0.0298 | 0.0446 | 0.0593 | 29% |
| Rb–Au | 3.715 | 6 | 0.0044 | 0.0105 | 0.0201 | 0.0298 | 0.0446 | 0.0593 | 29% |
| Yb–Yb | 3.376 | 2 | 0.0020 | 0.0035 | 0.0064 | 0.0093 | 0.0139 | 0.0185 | 61% |
| Yb–Au | 3.066 | 6 | 0.0022 | 0.0047 | 0.0087 | 0.0128 | 0.0191 | 0.0255 | 53% |
| Yb–Au | 3.066 | 6 | 0.0022 | 0.0047 | 0.0087 | 0.0128 | 0.0191 | 0.0255 | 53% |
| Yb–Au | 3.080 | 6 | 0.0022 | 0.0047 | 0.0088 | 0.0131 | 0.0195 | 0.0259 | 53% |
| Yb–Au | 3.081 | 6 | 0.0022 | 0.0047 | 0.0089 | 0.0131 | 0.0195 | 0.0260 | 53% |
| Yb–Au | 3.187 | 6 | 0.0025 | 0.0056 | 0.0105 | 0.0156 | 0.0233 | 0.0310 | 40% |
| Yb–Au | 3.187 | 6 | 0.0025 | 0.0056 | 0.0105 | 0.0156 | 0.0233 | 0.0310 | 40% |
| Yb–Au | 3.204 | 6 | 0.0025 | 0.0057 | 0.0108 | 0.0160 | 0.0239 | 0.0319 | 38% |
| Yb–Au | 3.204 | 6 | 0.0025 | 0.0057 | 0.0108 | 0.0160 | 0.0239 | 0.0319 | 38% |
| Au–Au | 2.713 | 6 | 0.0014 | 0.0022 | 0.0038 | 0.0056 | 0.0082 | 0.0109 | 73% |
| Au–Au | 2.713 | 6 | 0.0014 | 0.0020 | 0.0035 | 0.0051 | 0.0075 | 0.0099 | 76% |
| Au–Au | 2.713 | 6 | 0.0014 | 0.0022 | 0.0037 | 0.0055 | 0.0081 | 0.0107 | 75% |
| Au–Au | 3.131 | 2 | 0.0044 | 0.0140 | 0.0273 | 0.0408 | 0.0611 | 0.0814 | 21% |
| Au–Au | 3.133 | 2 | 0.0045 | 0.0145 | 0.0284 | 0.0424 | 0.0634 | 0.0845 | 17% |
| Au–Au | 3.133 | 2 | 0.0045 | 0.0145 | 0.0284 | 0.0424 | 0.0635 | 0.0846 | 17% |
| Au–Au | 3.133 | 2 | 0.0044 | 0.0141 | 0.0275 | 0.0411 | 0.0615 | 0.0820 | 20% |

Where a shell is narrow, a measurement sees its thermal σ² and the static variance of its lengths added together. By kind, and split at any gap of over 0.2 Å, these are:

| Pair | Contacts in the primitive cell | Mean length (Å) | Static variance (Å²) | Thermal σ² at 20 K (Å²) | At 300 K | Range of lengths (Å) | Range of σ² at 300 K |
| --- | --- | --- | --- | --- | --- | --- | --- |
| Rb–Yb | 4 | 3.897 | 0.0049 | 0.0034 | 0.0171 | 3.827 to 3.967 | 0.0168 to 0.0175 |
| Rb–Au | 24 | 3.658 | 0.0033 | 0.0044 | 0.0295 | 3.599 to 3.715 | 0.0292 to 0.0298 |
| Yb–Yb | 2 | 3.376 | 0.0000 | 0.0020 | 0.0093 | 3.376 to 3.376 | 0.0093 to 0.0093 |
| Yb–Au | 48 | 3.134 | 0.0038 | 0.0024 | 0.0144 | 3.066 to 3.204 | 0.0128 to 0.0160 |
| Au–Au from 2.71 Å | 18 | 2.713 | 0.0000 | 0.0014 | 0.0054 | 2.713 to 2.713 | 0.0051 to 0.0056 |
| Au–Au from 3.13 Å | 8 | 3.132 | 0.0000 | 0.0045 | 0.0417 | 3.131 to 3.133 | 0.0408 to 0.0424 |

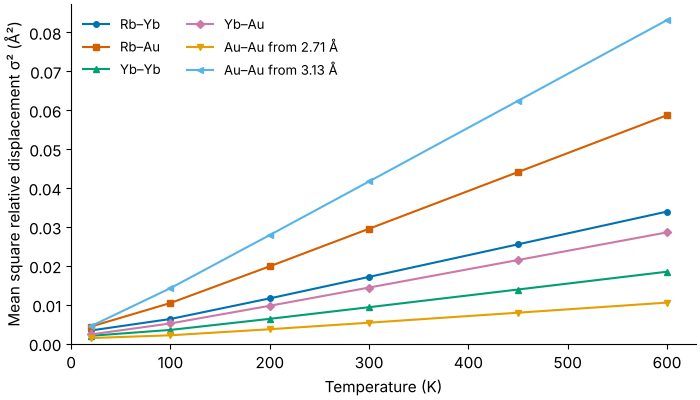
The mean σ² of each kind of near contact in S24. A stiff bond has a small value that rises slowly.

#### Pair distribution

Every pair within 13.5 Å adds a Gaussian of variance σ² at its distance. With ρᵢⱼ(r) the pairs of two elements per Å and per atom, each counted from both of its atoms, ρ the atoms per Å³ and w an element's weight, G(r) = Σ wᵢ·wⱼ·ρᵢⱼ(r)/(⟨w⟩²·r) − 4πr·ρ. Here ρ = 1/29.393. For X-rays w is taken as the atomic number, and for neutrons it is the natural element's scattering length in pymatgen's table. At 300 K, in 1/Å²:

| r (Å) | X-rays | neutrons |
| --- | --- | --- |
| 1.20 | −0.51 | −0.51 |
| 1.30 | −0.56 | −0.56 |
| 1.40 | −0.60 | −0.60 |
| 1.50 | −0.64 | −0.64 |
| 1.60 | −0.68 | −0.68 |
| 1.70 | −0.73 | −0.73 |
| 1.80 | −0.77 | −0.77 |
| 1.90 | −0.81 | −0.81 |
| 2.00 | −0.86 | −0.86 |
| 2.10 | −0.90 | −0.90 |
| 2.20 | −0.94 | −0.94 |
| 2.30 | −0.98 | −0.98 |
| 2.40 | −1.02 | −1.02 |
| 2.50 | −0.99 | −1.02 |
| 2.60 | 0.44 | −0.16 |
| 2.70 | 3.66 | 1.81 |
| 2.80 | 1.49 | 0.57 |
| 2.90 | 0.57 | 0.52 |
| 3.00 | 2.83 | 3.07 |
| 3.10 | 4.57 | 5.00 |
| 3.20 | 3.75 | 4.15 |
| 3.30 | 1.68 | 2.04 |
| 3.40 | 0.14 | 0.48 |
| 3.50 | −0.48 | −0.25 |
| 3.60 | −0.57 | −0.36 |
| 3.70 | −0.58 | −0.34 |
| 3.80 | −0.61 | −0.42 |
| 3.90 | −0.49 | −0.50 |
| 4.00 | −0.15 | −0.48 |
| 4.10 | 0.11 | −0.48 |
| 4.20 | −0.07 | −0.66 |
| 4.30 | −0.62 | −0.98 |
| 4.40 | −1.01 | −1.06 |
| 4.50 | −0.46 | −0.39 |
| 4.60 | 1.26 | 1.09 |
| 4.70 | 2.28 | 1.90 |
| 4.80 | 0.99 | 0.87 |
| 4.90 | −0.86 | −0.71 |
| 5.00 | −1.73 | −1.58 |
| 5.10 | −1.87 | −1.81 |
| 5.20 | −1.53 | −1.60 |
| 5.30 | −0.42 | −0.76 |
| 5.40 | 1.50 | 0.86 |
| 5.50 | 3.78 | 3.02 |
| 5.60 | 5.33 | 4.78 |
| 5.70 | 4.83 | 4.73 |
| 5.80 | 2.57 | 2.94 |
| 5.90 | 0.48 | 1.08 |
| 6.00 | −0.36 | 0.26 |
| 6.10 | −0.27 | 0.19 |
| 6.20 | −0.06 | 0.08 |
| 6.30 | −0.37 | −0.50 |
| 6.40 | −1.17 | −1.35 |
| 6.50 | −1.88 | −2.02 |
| 6.60 | −2.13 | −2.27 |
| 6.70 | −2.02 | −2.21 |
| 6.80 | −1.75 | −2.00 |
| 6.90 | −1.33 | −1.63 |
| 7.00 | −0.39 | −0.79 |
| 7.10 | 1.44 | 0.92 |
| 7.20 | 3.38 | 3.08 |
| 7.30 | 4.04 | 4.28 |
| 7.40 | 2.96 | 3.47 |
| 7.50 | 1.12 | 1.45 |
| 7.60 | 0.10 | 0.02 |
| 7.70 | 0.33 | −0.22 |
| 7.80 | 0.81 | −0.06 |
| 7.90 | 0.67 | −0.14 |
| 8.00 | 0.33 | −0.22 |

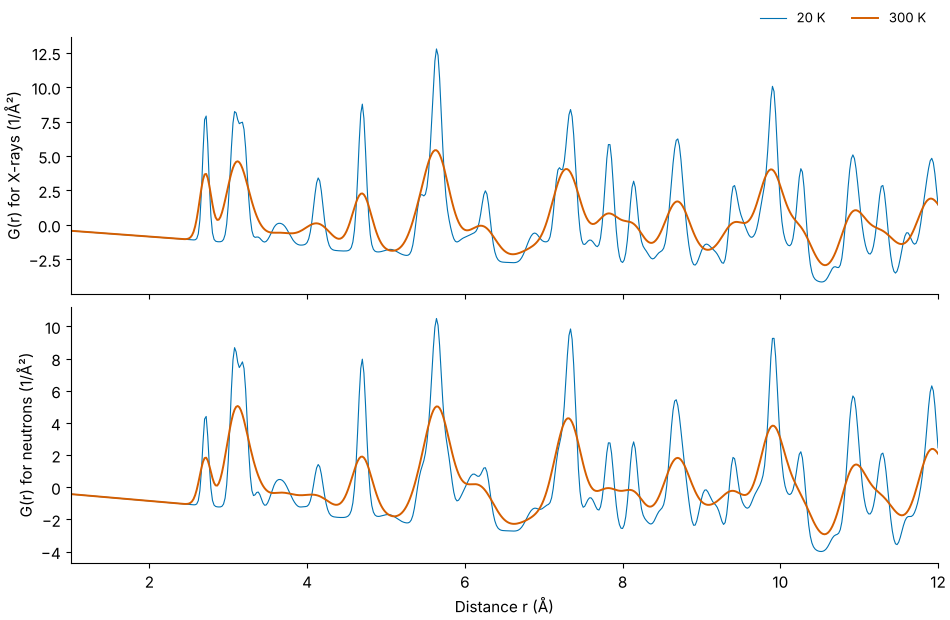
The reduced pair distribution function of S24 at 20 and 300 K, weighted for X-rays and for neutrons. The peaks' widths come from harmonic vibration alone, with no instrument's blur.

#### Kinetic energies and isotopes

An atom's kinetic energy K is half of its share of every mode's energy, and its mean force constant is its mass times its mean square angular frequency. K exceeds the classical 3kT/2 by an amount that, when hot, goes as the force constant over the mass, so among one element's sites the stiffest draws the heavy isotopes most. Modes too soft to count elsewhere are given their classical energy here. For a nominal isotope one unit heavier than the element's mean mass m, whether or not it has one, ln β = (K/kT − 3/2)/(m + 1), to first order in the mass. For the first site below at 300 K that is (39.105/25.852 − 1.5)/(85.47 + 1) = 0.15×10⁻³. Between two phases at equilibrium the difference of their 1000 ln β is the vibrational part of the fractionation, per thousand. In the heaviest elements the nucleus's size matters more.

| Element | Atoms | Nearest neighbour (Å) | K at 20 K (meV) | K at 300 K | K at 600 K | Force constant (N/m) | 1000 ln β at 300 K | At 600 K |
| --- | --- | --- | --- | --- | --- | --- | --- | --- |
| Rb | 2 | 3.599 | 6.153 | 39.105 | 77.720 | 22 | 0.15 | 0.04 |
| Rb | 1 | 3.715 | 6.671 | 39.168 | 77.751 | 26 | 0.17 | 0.04 |
| Rb | 1 | 4.699 | 3.994 | 38.887 | 77.611 | 7 | 0.05 | 0.01 |
| Yb | 2 | 3.066 | 8.030 | 39.360 | 77.848 | 80 | 0.13 | 0.03 |
| Yb | 2 | 3.080 | 8.038 | 39.361 | 77.848 | 80 | 0.13 | 0.03 |
| Au | 2 | 2.713 | 7.463 | 39.349 | 77.843 | 90 | 0.11 | 0.03 |
| Au | 2 | 2.713 | 7.463 | 39.349 | 77.843 | 90 | 0.11 | 0.03 |
| Au | 2 | 2.713 | 7.813 | 39.397 | 77.867 | 97 | 0.12 | 0.03 |
| Au | 2 | 2.713 | 7.552 | 39.363 | 77.849 | 92 | 0.11 | 0.03 |
| Au | 2 | 2.713 | 7.549 | 39.362 | 77.849 | 92 | 0.11 | 0.03 |
| Au | 2 | 2.713 | 7.812 | 39.397 | 77.867 | 97 | 0.12 | 0.03 |

### Limits

As a test, six supercells were drawn from the harmonic phonons' own distribution of displacements, with zero-point motion. This is the rms force that the harmonic constants miss in them, as a share of the whole, at the first of 100, 300 and 600 K where it passes 40%. The test's supercell is smaller than the phonons', and has harmonic constants of its own. A large share need not shift an element's mean frequency much.

| T (K) | All atoms of S24 | Rb | Yb | Au |
| --- | --- | --- | --- | --- |
| 600 | 66% | 44% | 42% | 70% |

The motion is harmonic, so the peaks are symmetric. These values have no error bar of their own. In S24 66% of the rms force at 600 K isn't harmonic, so its values at that temperature and above are rough. No separate long-range electric term is added to the phonons, so the splitting of longitudinal from transverse optical modes is missing at Γ and rough near it.
